# Simulated properties of Ba3Sr2PbSe6O18, polymorph F1 (part 7 of 7)

The nominal charges in Ba3Sr2PbSe6O18 are Ba +2, Sr +2, Pb +2, Se +4 and O -2. A structure search gave the polymorphs and their orderings their names. “The learned potential” is the interatomic potential of that search. PET-MAD and PET-OMat are open learned potentials, and are named wherever they're used. These logs supplement a report on the compound, whose other calculations supply the inputs that aren't derived here.

F1-1, one ordering of polymorph F1, as relaxed in r²SCAN+rVV10 with no U, in fractional coordinates:
P1; a 8.670, b 10.691, c 11.109, α 107.1, β 92.4, γ 98.2
Ba 0.334 0.627 0.955
Ba 0.497 0.039 0.208
Ba 0.665 0.294 0.623
Ba 0.828 0.706 0.875
Ba 0.000 0.961 0.290
Ba 0.162 0.371 0.541
Sr 0.323 0.703 0.374
Sr 0.503 0.967 0.794
Sr 0.659 0.368 0.039
Sr 0.838 0.630 0.457
Pb 0.178 0.305 0.125
Pb 0.983 0.029 0.707
Se 0.009 0.609 0.151
Se 0.656 0.715 0.188
Se 0.179 0.947 0.974
Se 0.487 0.391 0.348
Se 0.341 0.276 0.818
Se 0.984 0.384 0.855
Se 0.509 0.615 0.639
Se 0.821 0.058 0.014
Se 0.674 0.942 0.483
Se 0.324 0.047 0.520
Se 0.840 0.284 0.310
Se 0.152 0.725 0.681
O 0.316 0.453 0.349
O 0.353 0.889 0.971
O 0.631 0.602 0.269
O 0.867 0.395 0.228
O 0.191 0.047 0.126
O 0.482 0.772 0.198
O 0.024 0.704 0.305
O 0.476 0.296 0.194
O 0.639 0.614 0.035
O 0.778 0.940 0.089
O 0.182 0.549 0.147
O 0.051 0.726 0.075
O 0.650 0.119 0.017
O 0.683 0.558 0.636
O 0.950 0.274 0.938
O 0.215 0.056 0.890
O 0.521 0.720 0.789
O 0.811 0.443 0.862
O 0.359 0.373 0.973
O 0.805 0.960 0.860
O 0.970 0.286 0.702
O 0.109 0.609 0.757
O 0.512 0.215 0.813
O 0.382 0.395 0.743
O 0.978 0.783 0.680
O 0.014 0.226 0.305
O 0.302 0.932 0.598
O 0.539 0.721 0.552
O 0.855 0.386 0.462
O 0.150 0.105 0.529
O 0.689 0.035 0.639
O 0.141 0.628 0.528
O 0.306 0.947 0.367
O 0.443 0.274 0.423
O 0.844 0.879 0.478
O 0.717 0.061 0.410
Ba has 9 O at 2.73–3.05 Å; Sr has 8 or 9 O at 2.58–3.05 Å; Pb has 7 O at 2.53–2.78 Å; Se has 3 O at 1.69–1.71 Å.
By those neighbours, the Ba polyhedra share corners and edges with one another and form sheets; the Sr polyhedra share corners and edges with one another and form sheets; no two Pb share an anion; no two Se share an anion. All the bonds between cations and anions together form a three-dimensional network.

A calculation below may use another cell or other axes, or relax the structure again.

## Optical transitions of the defects in polymorph F1 of Ba₃Sr₂PbSe₆O₁₈

Light moves an electron faster than the atoms can follow. So a defect absorbs at its level's distance from a band plus the energy by which its new charge then relaxes, and emits at that distance less the relaxation of its old one. Each of those relaxation energies needs one charge calculated with the atoms where the other charge had left them.

The supercell of 120 atoms, the settings of VASP's r²SCAN+rVV10, the formation energy and the crystal's chemical potentials are those of the native point defects. There the perfect cell's energy was −1643.0602 eV, and HSE06's band edges gave E_v = 1.130 eV and a gap of 5.02 eV.

In such a cell the atoms screen the old charge q′, and only the electrons screen the new one, q. A unit charge's images cost 0.4808 eV with the electronic permittivity (as DFT gave it for the dielectric response, with principal values of 3.22, 3.51 and 3.63) and 0.0980 eV with the static one, so the relaxed atoms hold a charge p = −q′(1 − 0.0980/0.4808). After Gake, Kumagai, Freysoldt and Oba, the correction is then the old charge's own, less 0.4808(q′ + p)², plus 0.4808(q + p)², less (q + p)C + (q − q′)C′. C is the constant by which the sudden change of potential at the far atoms differs from a point charge's, and C′ is the old charge's such constant, from its table. That point charge is put on the atom with the largest share of the orbital, if that is over a quarter, and otherwise on the defect. A transition's error bar has those two constants' scatter and the two states' change with k. Levels in the gap were taken with common defects first. The list needn't be complete, and some of its defects may be rare.

### The Pb-on-Ba antisite (0/−1)

Among the native defects, the two relaxed states gave these values.

| State | E_defect − E_perfect (eV) | Far atoms' constant (V) | E_corr (eV) | E_f against the pure elements, at E_F = 0 (eV) |
|---|---|---|---|---|
| Pb-on-Ba antisite at 0 | −25.058 | 0.000 | 0.000 | 4.65 |
| Pb-on-Ba antisite at −1 | −19.722 | −0.038 | 0.060 | 8.91 |

At charge 0, with the atoms of charge −1, VASP ended with these iterations and levels, in eV.

```
       N       E                     dE             d eps       ncg     rms          rms(c)
...
DAV:   2    -0.166683398356E+04   -0.92883E-01   -0.26218E+00  1264   0.356E+00    0.471E+00
DAV:   3    -0.166679684039E+04    0.37143E-01   -0.83753E-01   920   0.163E+00    0.170E+00
DAV:   4    -0.166678733765E+04    0.95027E-02   -0.15650E-01  1120   0.798E-01    0.806E-01
DAV:   5    -0.166678569957E+04    0.16381E-02   -0.31704E-02  1024   0.330E-01    0.207E-01
DAV:   6    -0.166678559160E+04    0.10798E-03   -0.34724E-03   984   0.151E-01    0.111E-01
DAV:   7    -0.166678573036E+04   -0.13876E-03   -0.17695E-03   736   0.870E-02
   1 F= -.16667857E+04 E0= -.16667857E+04  d E =-.450530E-41

  free  energy   TOTEN  =     -1666.78573036 eV
  energy  without entropy=    -1666.78573036  energy(sigma->0) =    -1666.78573036

 k-point     1 :       0.2300   -0.2300   -0.2500
  band No.  band energies     occupation
    413       1.4941      2.00000
    414       1.5297      2.00000
    415       1.5780      2.00000
    416       1.6009      2.00000
    417       1.7077      2.00000
    418       1.7781      2.00000
    419       3.5997      0.00000
    420       5.4763      0.00000
    421       5.9142      0.00000
    422       5.9607      0.00000
    423       5.9909      0.00000
    424       6.0503      0.00000
```

This single point took 4 min of wall time on 16 CPU cores. Its potentials at the atoms were these, and are compared with those of the old charge's relaxed cell. Its atoms are O 1 to 72, Se 73 to 96, Sr 97 to 104, Ba 105 to 115 and Pb 116 to 120.

```
       1 -75.7422       2 -75.6590       3 -75.6100       4 -75.6826       5 -75.6824
       6 -75.6691       7 -75.6531       8 -75.7239       9 -75.7907      10 -75.5945
      11 -75.7639      12 -75.5649      13 -75.8461      14 -75.7199      15 -75.5821
      16 -75.7785      17 -75.7266      18 -75.6090      19 -76.2524      20 -75.9645
      21 -75.6346      22 -75.8678      23 -75.9184      24 -76.0616      25 -75.8275
      26 -75.6585      27 -75.4616      28 -75.6058      29 -75.6684      30 -75.9030
      31 -75.7375      32 -75.7749      33 -75.5120      34 -75.6198      35 -75.8229
      36 -75.6107      37 -75.7495      38 -75.6942      39 -75.5803      40 -75.5353
      41 -75.7305      42 -75.6814      43 -75.8836      44 -75.7441      45 -75.7052
      46 -75.7486      47 -76.1291      48 -75.9207      49 -75.6707      50 -75.8367
      51 -76.9524      52 -75.6112      53 -75.7271      54 -76.1792      55 -75.7800
      56 -75.7424      57 -76.9012      58 -75.5934      59 -75.8837      60 -75.7002
      61 -75.8680      62 -75.7156      63 -75.7134      64 -75.6062      65 -75.6931
      66 -75.5318      67 -75.9231      68 -75.6892      69 -75.7231      70 -75.4678
      71 -75.7279      72 -75.6633      73 -62.0068      74 -62.0937      75 -62.0270
      76 -62.0377      77 -62.5667      78 -61.9799      79 -62.0882      80 -62.2195
      81 -62.1089      82 -62.1509      83 -62.0714      84 -62.1797      85 -62.3665
      86 -62.0409      87 -62.1168      88 -61.9987      89 -62.0874      90 -63.4956
      91 -62.0995      92 -61.9951      93 -62.0243      94 -61.8677      95 -62.0048
      96 -62.0666      97 -40.8548      98 -40.9947      99 -41.1075     100 -40.9026
     101 -40.9465     102 -40.9802     103 -40.9312     104 -40.8680     105 -40.4946
     106 -40.2475     107 -40.2824     108 -40.2302     109 -40.2019     110 -40.4767
     111 -40.2094     112 -40.1233     113 -40.4438     114 -40.2515     115 -40.1643
     116 -99.6475     117 -99.6370     118 -99.9253     119 -99.9707     120 -99.9921
```

Here p = 0.796, and C = 0.032 V with a scatter of 0.026 V, so the correction is 0.060 − 0.4808 × (−0.204)² + 0.4808 × (0.796)² − (0.796)(0.032) − (+1)(−0.038) = +0.357 eV. Charge 0 then relaxes by (−1666.7857 + (0.357)) − (−1668.1178 + (0.000)) = 1.69 eV.

At charge −1, with the atoms of charge 0, VASP ended with these iterations and levels, in eV.

```
       N       E                     dE             d eps       ncg     rms          rms(c)
...
DAV:  11    -0.166227388265E+04   -0.63171E-01   -0.58675E-01  2232   0.125E+00    0.120E+00
DAV:  12    -0.166228783679E+04   -0.13954E-01   -0.13925E-01  2256   0.655E-01    0.548E-01
DAV:  13    -0.166228954996E+04   -0.17132E-02   -0.24375E-02  2024   0.292E-01    0.300E-01
DAV:  14    -0.166229097923E+04   -0.14293E-02   -0.86543E-03  2128   0.168E-01    0.117E-01
DAV:  15    -0.166229064635E+04    0.33288E-03   -0.19104E-03  1552   0.878E-02    0.657E-02
DAV:  16    -0.166229073162E+04   -0.85266E-04   -0.51569E-04   960   0.459E-02
   1 F= -.16622907E+04 E0= -.16622907E+04  d E =-.630929E-05  mag=     1.0000

  free  energy   TOTEN  =     -1662.29073162 eV
  energy  without entropy=    -1662.29072531  energy(sigma->0) =    -1662.29072847

 spin component 1
 k-point     1 :       0.2300   -0.2300   -0.2500
  band No.  band energies     occupation
    414       1.5128      1.00000
    415       1.5571      1.00000
    416       1.6334      1.00000
    417       1.6452      1.00000
    418       1.7094      1.00000
    419       5.8188      0.99995
    420       5.9282      0.00005
    421       5.9670      0.00000
    422       5.9852      0.00000
    423       6.0551      0.00000
    424       6.0812      0.00000
    425       6.1098      0.00000
 spin component 2
 k-point     1 :       0.2300   -0.2300   -0.2500
  band No.  band energies     occupation
    413       1.4888      1.00000
    414       1.5294      1.00000
    415       1.5742      1.00000
    416       1.6467      1.00000
    417       1.6615      1.00000
    418       1.7295      1.00000
    419       5.9157      0.00000
    420       6.0024      0.00000
    421       6.0322      0.00000
    422       6.0801      0.00000
    423       6.1296      0.00000
    424       6.1562      0.00000
```

This single point took 7 min of wall time on 16 CPU cores. Its potentials at the atoms were these, and are compared with those of the old charge's relaxed cell. Its atoms are O 1 to 72, Se 73 to 96, Sr 97 to 104, Ba 105 to 115 and Pb 116 to 120.

```
       1 -75.8161       2 -75.7648       3 -75.6603       4 -75.6386       5 -75.8035
       6 -75.7391       7 -75.8040       8 -75.8229       9 -75.7587      10 -75.6887
      11 -75.9174      12 -75.7365      13 -75.7286      14 -75.7463      15 -75.7629
      16 -75.6971      17 -75.7512      18 -75.7700      19 -75.8007      20 -75.8629
      21 -75.8116      22 -75.7060      23 -75.6912      24 -75.6351      25 -75.8793
      26 -75.7501      27 -75.6600      28 -75.6715      29 -75.7029      30 -75.7613
      31 -75.8663      32 -75.7835      33 -75.7233      34 -75.6655      35 -75.7848
      36 -75.6847      37 -75.8041      38 -75.7616      39 -75.6754      40 -75.6498
      41 -75.7800      42 -75.7673      43 -75.6836      44 -75.7946      45 -75.7804
      46 -75.6885      47 -75.8105      48 -75.6295      49 -75.7687      50 -75.8426
      51 -75.6052      52 -75.7670      53 -75.8097      54 -75.7358      55 -75.8739
      56 -75.8943      57 -75.7769      58 -75.6996      59 -75.7337      60 -75.6903
      61 -75.9029      62 -75.7296      63 -75.6690      64 -75.6885      65 -75.7971
      66 -75.7754      67 -75.8011      68 -75.7547      69 -75.7150      70 -75.6418
      71 -75.8500      72 -75.6421      73 -62.1620      74 -62.0861      75 -62.1427
      76 -62.0753      77 -62.0007      78 -62.1460      79 -62.0963      80 -62.0902
      81 -62.0387      82 -62.0767      83 -62.0500      84 -62.1250      85 -62.0230
      86 -62.1214      87 -62.1090      88 -62.0400      89 -62.0830      90 -61.9525
      91 -62.1286      92 -62.1109      93 -62.1202      94 -62.0697      95 -62.0766
      96 -62.1170      97 -41.0302      98 -41.0568      99 -41.0112     100 -41.0064
     101 -41.0359     102 -41.0573     103 -41.0816     104 -41.0442     105 -40.3138
     106 -40.3308     107 -40.3562     108 -40.3338     109 -40.3632     110 -40.3375
     111 -40.3695     112 -40.3078     113 -40.3228     114 -40.3347     115 -40.3393
     116 -99.7939     117 -99.8221     118 -99.8464     119 -99.7545     120 -99.7294
```

Here p = 0.000, and C = −0.159 V with a scatter of 0.045 V, so the correction is 0.000 − 0.4808 × (0.000)² + 0.4808 × (−1.000)² − (−1.000)(−0.159) − (−1)(0.000) = +0.322 eV. Charge −1 then relaxes by (−1662.2907 + (0.322)) − (−1662.7819 + (0.060)) = 0.75 eV. At these atoms the electron is spread widely enough to count as a band's, so the defect's own relaxation energy may be larger than this.

The level is the difference of the two formation energies, 8.91 − (4.65) = 4.26 eV above the valence band. At charge −1 the electron is on a host Se 3.3 Å away. Charge −1 is never the lowest, so it is metastable. A carrier spread out at the other charge's atoms, so the marked energies may be only bounds, with no band shape.

| The carrier comes from or goes to the | Zero-phonon line (eV) | Absorption (eV) | Emission (eV) | Width at 300 K (eV) |
|---|---|---|---|---|
| conduction band | 5.02 − 4.26 = 0.76 | 0.76 + 1.69 = 2.45 ± 0.06 | 0.76 − 0.75 = 0.00 ± 0.05 or less |  |
| valence band | 4.26 | 4.26 + 0.75 = 5.02 ± 0.05 or more | 4.26 − 1.69 = 2.58 ± 0.06 |  |

### The Pb-on-Ba antisite (−1/−2)

Among the native defects, the two relaxed states gave these values.

| State | E_defect − E_perfect (eV) | Far atoms' constant (V) | E_corr (eV) | E_f against the pure elements, at E_F = 0 (eV) |
|---|---|---|---|---|
| Pb-on-Ba antisite at −1 | −19.722 | −0.038 | 0.060 | 8.91 |
| Pb-on-Ba antisite at −2 | −15.522 | −0.020 | 0.351 | 12.28 |

At charge −1, with the atoms of charge −2, VASP ended with these iterations and levels, in eV.

```
       N       E                     dE             d eps       ncg     rms          rms(c)
...
DAV:  11    -0.166187351125E+04   -0.19145E+00   -0.26404E+00  2008   0.248E+00    0.288E+00
DAV:  12    -0.166181519646E+04    0.58315E-01   -0.88499E-01  2312   0.131E+00    0.990E-01
DAV:  13    -0.166181994616E+04   -0.47497E-02   -0.68528E-02  1952   0.423E-01    0.602E-01
DAV:  14    -0.166182362920E+04   -0.36830E-02   -0.25930E-02  2552   0.319E-01    0.283E-01
DAV:  15    -0.166182308926E+04    0.53994E-03   -0.50363E-03  1976   0.146E-01    0.183E-01
DAV:  16    -0.166182290853E+04    0.18073E-03   -0.23536E-03  1696   0.849E-02
   1 F= -.16618229E+04 E0= -.16618229E+04  d E =-.309715E-12  mag=     1.0000

  free  energy   TOTEN  =     -1661.82290853 eV
  energy  without entropy=    -1661.82290853  energy(sigma->0) =    -1661.82290853

 spin component 1
 k-point     1 :       0.2300   -0.2300   -0.2500
  band No.  band energies     occupation
    414       1.5422      1.00000
    415       1.5783      1.00000
    416       1.6601      1.00000
    417       1.7343      1.00000
    418       1.8611      1.00000
    419       2.0167      1.00000
    420       5.2590      0.00000
    421       5.5604      0.00000
    422       5.8975      0.00000
    423       5.9532      0.00000
    424       6.0140      0.00000
    425       6.0914      0.00000
 spin component 2
 k-point     1 :       0.2300   -0.2300   -0.2500
  band No.  band energies     occupation
    413       1.5562      1.00000
    414       1.5795      1.00000
    415       1.6569      1.00000
    416       1.7089      1.00000
    417       1.8321      1.00000
    418       1.9625      1.00000
    419       2.8573      0.00000
    420       5.4044      0.00000
    421       5.7473      0.00000
    422       5.9100      0.00000
    423       5.9634      0.00000
    424       6.0174      0.00000
```

This single point took 7 min of wall time on 16 CPU cores. Its potentials at the atoms were these, and are compared with those of the old charge's relaxed cell. Its atoms are O 1 to 72, Se 73 to 96, Sr 97 to 104, Ba 105 to 115 and Pb 116 to 120.

```
       1 -75.7540       2 -75.7572       3 -75.5836       4 -75.7084       5 -75.7743
       6 -75.6341       7 -75.7283       8 -75.7594       9 -75.7650      10 -75.5959
      11 -75.8282      12 -75.6282      13 -75.8997      14 -75.7983      15 -75.6433
      16 -75.8126      17 -75.8049      18 -75.6850      19 -76.2402      20 -76.0192
      21 -75.6626      22 -75.9455      23 -75.8834      24 -76.0348      25 -75.8025
      26 -75.6631      27 -75.4877      28 -75.6676      29 -75.7138      30 -75.9548
      31 -75.8146      32 -75.8107      33 -75.4905      34 -75.6400      35 -75.8012
      36 -75.6907      37 -75.6932      38 -75.6995      39 -75.6420      40 -75.5326
      41 -75.7775      42 -75.7971      43 -75.9144      44 -75.7303      45 -75.7871
      46 -75.8209      47 -76.1732      48 -75.8820      49 -75.6869      50 -75.7327
      51 -76.7075      52 -75.7239      53 -75.6874      54 -74.1510      55 -75.7876
      56 -75.7630      57 -76.7233      58 -75.6125      59 -75.7720      60 -75.6145
      61 -75.9508      62 -75.7899      63 -75.7316      64 -75.5639      65 -75.6197
      66 -75.5419      67 -75.9030      68 -75.7265      69 -75.8226      70 -75.4358
      71 -75.8212      72 -75.6120      73 -62.0797      74 -62.0368      75 -62.1192
      76 -62.0484      77 -62.5262      78 -62.0582      79 -62.1744      80 -62.2921
      81 -62.1005      82 -62.2251      83 -62.1186      84 -62.2735      85 -62.3712
      86 -62.1510      87 -62.1428      88 -61.9810      89 -62.0416      90 -62.3209
      91 -62.0672      92 -62.0249      93 -62.1233      94 -61.8769      95 -62.0102
      96 -62.0789      97 -40.8553      98 -41.0231      99 -40.8254     100 -40.9214
     101 -41.0010     102 -40.9779     103 -40.9128     104 -40.7907     105 -40.5535
     106 -40.3625     107 -40.3157     108 -40.3138     109 -40.2934     110 -40.5193
     111 -40.2958     112 -40.1509     113 -40.2084     114 -40.2768     115 -40.1615
     116 -99.7332     117 -99.7220     118 -99.3023     119-100.0498     120-100.0647
```

Here p = 1.592, and C = 0.035 V with a scatter of 0.027 V, so the correction is 0.351 − 0.4808 × (−0.408)² + 0.4808 × (0.592)² − (0.592)(0.035) − (+1)(−0.020) = +0.440 eV. Charge −1 then relaxes by (−1661.8229 + (0.440)) − (−1662.7819 + (0.060)) = 1.34 eV.

At charge −2, with the atoms of charge −1, VASP ended with these iterations and levels, in eV.

```
       N       E                     dE             d eps       ncg     rms          rms(c)
...
DAV:   3    -0.165725961138E+04    0.25183E+00   -0.13007E+00  1160   0.202E+00    0.314E+00
DAV:   4    -0.165725319578E+04    0.64156E-02   -0.11748E+00  1072   0.167E+00    0.166E+00
DAV:   5    -0.165723022361E+04    0.22972E-01   -0.64892E-01   976   0.883E-01    0.587E-01
DAV:   6    -0.165722901558E+04    0.12080E-02   -0.54997E-02  1064   0.352E-01    0.268E-01
DAV:   7    -0.165722892883E+04    0.86743E-04   -0.96758E-03  1120   0.169E-01    0.145E-01
DAV:   8    -0.165722892411E+04    0.47226E-05   -0.16228E-03   704   0.734E-02
   1 F= -.16572289E+04 E0= -.16572289E+04  d E =-.108186E-13

  free  energy   TOTEN  =     -1657.22892411 eV
  energy  without entropy=    -1657.22892411  energy(sigma->0) =    -1657.22892411

 k-point     1 :       0.2300   -0.2300   -0.2500
  band No.  band energies     occupation
    414       1.6591      2.00000
    415       1.7302      2.00000
    416       1.8739      2.00000
    417       2.0170      2.00000
    418       2.1469      2.00000
    419       5.5999      2.00000
    420       5.8169      0.00000
    421       5.8967      0.00000
    422       5.9371      0.00000
    423       5.9836      0.00000
    424       6.0295      0.00000
    425       6.0570      0.00000
```

This single point took 4 min of wall time on 16 CPU cores. Its potentials at the atoms were these, and are compared with those of the old charge's relaxed cell. Its atoms are O 1 to 72, Se 73 to 96, Sr 97 to 104, Ba 105 to 115 and Pb 116 to 120.

```
       1 -75.9741       2 -75.8410       3 -75.7632       4 -75.6910       5 -75.9130
       6 -75.8582       7 -76.0038       8 -75.9410       9 -75.8052      10 -75.8004
      11 -76.1081      12 -75.9048      13 -75.8208      14 -75.8967      15 -75.8612
      16 -75.6981      17 -75.8639      18 -75.8590      19 -75.3323      20 -75.9466
      21 -75.9241      22 -75.6716      23 -75.0133      24 -75.2216      25 -75.9498
      26 -75.7843      27 -75.6989      28 -75.7775      29 -75.8387      30 -75.7822
      31 -75.9880      32 -75.8512      33 -75.7884      34 -75.8121      35 -75.8450
      36 -75.8906      37 -75.7903      38 -75.8284      39 -75.8071      40 -75.6840
      41 -75.8227      42 -75.8839      43 -75.5846      44 -75.7637      45 -75.8999
      46 -75.8235      47 -75.7250      48 -75.5124      49 -75.8730      50 -75.7397
      51 -74.8942      52 -75.8320      53 -75.8342      54 -73.8931      55 -75.8751
      56 -75.9719      57 -75.0431      58 -75.8264      59 -75.7099      60 -75.6374
      61 -75.9632      62 -75.8448      63 -75.7002      64 -75.7332      65 -75.6316
      66 -75.8152      67 -75.8174      68 -75.8866      69 -75.7557      70 -75.5166
      71 -76.0272      72 -75.6746      73 -62.3612      74 -62.2256      75 -62.2413
      76 -62.2736      77 -61.3513      78 -62.2766      79 -62.2398      80 -62.1932
      81 -62.1452      82 -62.1127      83 -62.1994      84 -62.1735      85 -61.8945
      86 -62.2843      87 -62.1748      88 -62.0647      89 -62.1077      90 -60.1417
      91 -62.1922      92 -62.2395      93 -62.3128      94 -62.1162      95 -62.1079
      96 -62.2732      97 -41.1770      98 -41.1488      99 -40.6758     100 -41.0927
     101 -41.0691     102 -41.0904     103 -40.9428     104 -41.1029     105 -40.2080
     106 -40.5146     107 -40.3862     108 -40.5046     109 -40.5428     110 -40.2857
     111 -40.4710     112 -40.3664     113 -40.2145     114 -40.3622     115 -40.4210
     116 -99.9531     117 -99.9516     118 -98.8427     119 -99.6363     120 -99.7258
```

Here p = 0.796, and C = −0.071 V with a scatter of 0.027 V, so the correction is 0.060 − 0.4808 × (−0.204)² + 0.4808 × (−1.204)² − (−1.204)(−0.071) − (−1)(−0.038) = +0.612 eV. Charge −2 then relaxes by (−1657.2289 + (0.612)) − (−1658.5821 + (0.351)) = 1.61 eV.

The level is the difference of the two formation energies, 12.28 − (8.91) = 3.36 eV above the valence band. Between the two relaxed structures the atoms move by ΔQ = √(Σ m Δr²) = 6.56 amu^½ Å, and the furthest by 0.72 Å. At charge −1 the electron is on a host Se 3.3 Å away. At charge −2 an electron is on a host Se 3.6 Å away. Charge −1 is never the lowest, so it is metastable. ΔQ counts only the supercell's atoms, so the frequency takes the relaxation energies E′ before any correction, 0.959 eV at charge −1 and 1.353 eV at −2. Taking that one coordinate as harmonic, ħω = ħ√(2E′)/ΔQ is then 13.7 and 16.2 meV. The Huang–Rhys factors, the corrected energies over those, are 98.1 and 99.5. An emission band's width is √(8 ln 2) S_g ħω_g √(coth(ħω_e/2kT)/S_e), where g is the state that it ends in and e the one that it starts from.

| The carrier comes from or goes to the | Zero-phonon line (eV) | Absorption (eV) | Emission (eV) | Width at 300 K (eV) |
|---|---|---|---|---|
| conduction band | 5.02 − 3.36 = 1.66 | 1.66 + 1.34 = 3.00 ± 0.08 | 1.66 − 1.61 = 0.05 ± 0.07 | 0.76 |
| valence band | 3.36 | 3.36 + 1.61 = 4.98 ± 0.07 | 3.36 − 1.34 = 2.02 ± 0.08 | 0.57 |

### The Pb-on-Sr antisite (0/−1)

Among the native defects, the two relaxed states gave these values.

| State | E_defect − E_perfect (eV) | Far atoms' constant (V) | E_corr (eV) | E_f against the pure elements, at E_F = 0 (eV) |
|---|---|---|---|---|
| Pb-on-Sr antisite at 0 | −36.332 | 0.000 | 0.000 | 4.73 |
| Pb-on-Sr antisite at −1 | −31.012 | −0.075 | 0.023 | 8.95 |

At charge 0, with the atoms of charge −1, VASP ended with these iterations and levels, in eV.

```
       N       E                     dE             d eps       ncg     rms          rms(c)
...
DAV:   2    -0.167768126222E+04   -0.46971E-01   -0.27475E+00  1248   0.378E+00    0.449E+00
DAV:   3    -0.167764912425E+04    0.32138E-01   -0.96818E-01   920   0.165E+00    0.172E+00
DAV:   4    -0.167763639602E+04    0.12728E-01   -0.16403E-01  1128   0.826E-01    0.871E-01
DAV:   5    -0.167763482256E+04    0.15735E-02   -0.36569E-02   976   0.364E-01    0.211E-01
DAV:   6    -0.167763461139E+04    0.21118E-03   -0.38870E-03   984   0.165E-01    0.121E-01
DAV:   7    -0.167763480159E+04   -0.19020E-03   -0.23926E-03   744   0.968E-02
   1 F= -.16776348E+04 E0= -.16776348E+04  d E =-.137664E-17

  free  energy   TOTEN  =     -1677.63480159 eV
  energy  without entropy=    -1677.63480159  energy(sigma->0) =    -1677.63480159

 k-point     1 :       0.2300   -0.2300   -0.2500
  band No.  band energies     occupation
    413       1.5337      2.00000
    414       1.5678      2.00000
    415       1.6385      2.00000
    416       1.7095      2.00000
    417       1.7334      2.00000
    418       1.8007      2.00000
    419       3.1188      0.00000
    420       5.4800      0.00000
    421       5.9111      0.00000
    422       5.9952      0.00000
    423       6.0576      0.00000
    424       6.0721      0.00000
```

This single point took 4 min of wall time on 16 CPU cores. Its potentials at the atoms were these, and are compared with those of the old charge's relaxed cell. Its atoms are O 1 to 72, Se 73 to 96, Sr 97 to 103, Ba 104 to 115 and Pb 116 to 120.

```
       1 -75.6515       2 -75.5871       3 -75.5192       4 -75.5512       5 -75.6139
       6 -75.6143       7 -75.6582       8 -75.6342       9 -75.6489      10 -75.7226
      11 -75.7851      12 -75.5861      13 -75.5750      14 -75.5647      15 -75.5744
      16 -75.7846      17 -75.5668      18 -75.5115      19 -76.0369      20 -75.7313
      21 -75.5672      22 -75.5626      23 -75.7559      24 -75.6316      25 -75.8261
      26 -75.8391      27 -75.6210      28 -75.4786      29 -75.6048      30 -75.6084
      31 -75.7612      32 -75.6478      33 -75.7102      34 -75.4985      35 -75.6881
      36 -75.6128      37 -77.1300      38 -75.7884      39 -75.8723      40 -75.9102
      41 -75.9152      42 -75.6892      43 -75.6573      44 -76.1847      45 -75.7062
      46 -75.5362      47 -75.7994      48 -75.5835      49 -76.0055      50 -76.1950
      51 -75.5302      52 -75.5869      53 -76.0409      54 -75.6264      55 -75.8102
      56 -75.9073      57 -75.6362      58 -75.6896      59 -75.7051      60 -75.7446
      61 -75.7444      62 -75.7518      63 -75.5708      64 -76.1002      65 -75.9855
      66 -75.7450      67 -75.7434      68 -75.8434      69 -75.5869      70 -77.1441
      71 -75.7621      72 -75.6513      73 -62.0153      74 -61.9808      75 -61.9733
      76 -61.9370      77 -62.1059      78 -61.9111      79 -61.9352      80 -61.9670
      81 -62.0351      82 -61.9684      83 -62.0125      84 -62.0097      85 -62.0425
      86 -62.1417      87 -62.1803      88 -63.6442      89 -62.0909      90 -62.0032
      91 -62.6178      92 -62.1844      93 -62.0683      94 -62.0967      95 -62.3094
      96 -62.1388      97 -40.8482      98 -40.8285      99 -40.8504     100 -40.8291
     101 -41.1305     102 -41.0337     103 -41.1630     104 -40.1631     105 -40.1040
     106 -40.1132     107 -40.1454     108 -40.2392     109 -40.1627     110 -40.2631
     111 -40.4596     112 -40.4511     113 -40.2259     114 -40.1571     115 -40.5265
     116 -99.6544     117 -99.6302     118 -99.7177     119 -99.8174     120 -99.6493
```

Here p = 0.796, and C = 0.023 V with a scatter of 0.028 V, so the correction is 0.023 − 0.4808 × (−0.204)² + 0.4808 × (0.796)² − (0.796)(0.023) − (+1)(−0.075) = +0.364 eV. Charge 0 then relaxes by (−1677.6348 + (0.364)) − (−1679.3926 + (0.000)) = 2.12 eV.

At charge −1, with the atoms of charge 0, VASP ended with these iterations and levels, in eV.

```
       N       E                     dE             d eps       ncg     rms          rms(c)
...
DAV:  11    -0.167352891227E+04   -0.72673E-01   -0.67479E-01  2288   0.134E+00    0.127E+00
DAV:  12    -0.167353926188E+04   -0.10350E-01   -0.15707E-01  2088   0.684E-01    0.569E-01
DAV:  13    -0.167354152173E+04   -0.22599E-02   -0.27857E-02  2016   0.307E-01    0.280E-01
DAV:  14    -0.167354308521E+04   -0.15635E-02   -0.97936E-03  2096   0.172E-01    0.124E-01
DAV:  15    -0.167354273957E+04    0.34564E-03   -0.23668E-03  1568   0.887E-02    0.669E-02
DAV:  16    -0.167354282820E+04   -0.88633E-04   -0.69906E-04   960   0.447E-02
   1 F= -.16735428E+04 E0= -.16735428E+04  d E =-.416237E-04  mag=     1.0000

  free  energy   TOTEN  =     -1673.54282820 eV
  energy  without entropy=    -1673.54278657  energy(sigma->0) =    -1673.54280739

 spin component 1
 k-point     1 :       0.2300   -0.2300   -0.2500
  band No.  band energies     occupation
    414       1.5246      1.00000
    415       1.5747      1.00000
    416       1.6456      1.00000
    417       1.7023      1.00000
    418       1.7593      1.00000
    419       5.8362      0.99959
    420       5.9308      0.00041
    421       5.9718      0.00000
    422       6.0144      0.00000
    423       6.0451      0.00000
    424       6.1064      0.00000
    425       6.1310      0.00000
 spin component 2
 k-point     1 :       0.2300   -0.2300   -0.2500
  band No.  band energies     occupation
    413       1.5109      1.00000
    414       1.5417      1.00000
    415       1.5910      1.00000
    416       1.6610      1.00000
    417       1.7178      1.00000
    418       1.7772      1.00000
    419       5.9297      0.00000
    420       6.0099      0.00000
    421       6.0497      0.00000
    422       6.0905      0.00000
    423       6.1242      0.00000
    424       6.1809      0.00000
```

This single point took 8 min of wall time on 16 CPU cores. Its potentials at the atoms were these, and are compared with those of the old charge's relaxed cell. Its atoms are O 1 to 72, Se 73 to 96, Sr 97 to 103, Ba 104 to 115 and Pb 116 to 120.

```
       1 -75.7652       2 -75.6926       3 -75.6542       4 -75.6478       5 -75.7254
       6 -75.7418       7 -75.7771       8 -75.7779       9 -75.7490      10 -75.7100
      11 -75.8770      12 -75.7009      13 -75.7303      14 -75.6947      15 -75.7199
      16 -75.7217      17 -75.7103      18 -75.7215      19 -75.8800      20 -75.8754
      21 -75.7501      22 -75.6717      23 -75.7590      24 -75.6409      25 -75.8796
      26 -75.7021      27 -75.6504      28 -75.6181      29 -75.6921      30 -75.7016
      31 -75.7752      32 -75.7549      33 -75.7116      34 -75.6186      35 -75.7688
      36 -75.6265      37 -75.7915      38 -75.7586      39 -75.6351      40 -75.6810
      41 -75.7903      42 -75.6859      43 -75.7604      44 -75.8928      45 -75.7254
      46 -75.6820      47 -75.8495      48 -75.6740      49 -75.8562      50 -75.6826
      51 -75.7021      52 -75.6776      53 -75.7320      54 -75.7030      55 -75.8419
      56 -75.8906      57 -75.7443      58 -75.6958      59 -75.7323      60 -75.6781
      61 -75.8202      62 -75.7308      63 -75.6305      64 -75.6253      65 -75.6853
      66 -75.7371      67 -75.7916      68 -75.7579      69 -75.6849      70 -75.6527
      71 -75.7490      72 -75.6244      73 -62.1124      74 -62.0948      75 -62.0683
      76 -62.0382      77 -62.0309      78 -62.0713      79 -62.0650      80 -62.0924
      81 -62.0409      82 -62.0224      83 -62.0547      84 -62.0795      85 -62.0939
      86 -62.0518      87 -62.1256      88 -62.0477      89 -62.0799      90 -62.0608
      91 -62.0586      92 -62.1067      93 -62.0428      94 -62.0570      95 -62.0301
      96 -62.1146      97 -40.9980      98 -40.9923      99 -41.0114     100 -40.9951
     101 -40.9724     102 -41.0164     103 -40.9863     104 -40.2986     105 -40.2759
     106 -40.2766     107 -40.3154     108 -40.3152     109 -40.2914     110 -40.3254
     111 -40.3179     112 -40.2794     113 -40.3191     114 -40.2914     115 -40.3102
     116 -99.7369     117 -99.7420     118 -99.7326     119 -99.7339     120 -99.7532
```

Here p = 0.000, and C = −0.176 V with a scatter of 0.042 V, so the correction is 0.000 − 0.4808 × (0.000)² + 0.4808 × (−1.000)² − (−1.000)(−0.176) − (−1)(0.000) = +0.305 eV. Charge −1 then relaxes by (−1673.5428 + (0.305)) − (−1674.0721 + (0.023)) = 0.81 eV. At these atoms the electron is spread widely enough to count as a band's, so the defect's own relaxation energy may be larger than this.

The level is the difference of the two formation energies, 8.95 − (4.73) = 4.21 eV above the valence band. At charge −1 the electron is on a host Se 3.7 Å away. Charge −1 is never the lowest, so it is metastable. A carrier spread out at the other charge's atoms, so the marked energies may be only bounds, with no band shape.

| The carrier comes from or goes to the | Zero-phonon line (eV) | Absorption (eV) | Emission (eV) | Width at 300 K (eV) |
|---|---|---|---|---|
| conduction band | 5.02 − 4.21 = 0.81 | 0.81 + 2.12 = 2.93 ± 0.05 | 0.81 − 0.81 = 0.00 ± 0.05 or less (so no light) |  |
| valence band | 4.21 | 4.21 + 0.81 = 5.02 ± 0.05 or more | 4.21 − 2.12 = 2.09 ± 0.05 |  |

### The Pb-on-Sr antisite (−1/−2)

Among the native defects, the two relaxed states gave these values.

| State | E_defect − E_perfect (eV) | Far atoms' constant (V) | E_corr (eV) | E_f against the pure elements, at E_F = 0 (eV) |
|---|---|---|---|---|
| Pb-on-Sr antisite at −1 | −31.012 | −0.075 | 0.023 | 8.95 |
| Pb-on-Sr antisite at −2 | −26.841 | −0.060 | 0.273 | 12.24 |

At charge −1, with the atoms of charge −2, VASP ended with these iterations and levels, in eV.

```
       N       E                     dE             d eps       ncg     rms          rms(c)
...
DAV:  10    -0.167308533798E+04    0.18944E+00   -0.33753E+00  2248   0.380E+00    0.224E+00
DAV:  11    -0.167316023006E+04   -0.74892E-01   -0.77092E-01  2176   0.157E+00    0.142E+00
DAV:  12    -0.167317021365E+04   -0.99836E-02   -0.22327E-01  2152   0.838E-01    0.736E-01
DAV:  13    -0.167317127805E+04   -0.10644E-02   -0.40682E-02  2336   0.399E-01    0.389E-01
DAV:  14    -0.167317274412E+04   -0.14661E-02   -0.11060E-02  1944   0.222E-01    0.978E-02
DAV:  15    -0.167317264859E+04    0.95527E-04   -0.22537E-03  1864   0.112E-01
   1 F= -.16731726E+04 E0= -.16731726E+04  d E =-.651639E-36  mag=     1.0000

  free  energy   TOTEN  =     -1673.17264859 eV
  energy  without entropy=    -1673.17264859  energy(sigma->0) =    -1673.17264859

 spin component 1
 k-point     1 :       0.2300   -0.2300   -0.2500
  band No.  band energies     occupation
    414       1.6097      1.00000
    415       1.6713      1.00000
    416       1.7306      1.00000
    417       1.7710      1.00000
    418       1.9121      1.00000
    419       2.0440      1.00000
    420       5.4014      0.00000
    421       5.6795      0.00000
    422       5.9502      0.00000
    423       5.9926      0.00000
    424       6.0235      0.00000
    425       6.0777      0.00000
 spin component 2
 k-point     1 :       0.2300   -0.2300   -0.2500
  band No.  band energies     occupation
    413       1.5259      1.00000
    414       1.6134      1.00000
    415       1.6909      1.00000
    416       1.7461      1.00000
    417       1.8233      1.00000
    418       2.0546      1.00000
    419       2.8597      0.00000
    420       5.5659      0.00000
    421       5.8670      0.00000
    422       5.9663      0.00000
    423       6.0156      0.00000
    424       6.0405      0.00000
```

This single point took 12 min of wall time on 16 CPU cores. Its potentials at the atoms were these, and are compared with those of the old charge's relaxed cell. Its atoms are O 1 to 72, Se 73 to 96, Sr 97 to 103, Ba 104 to 115 and Pb 116 to 120.

```
       1 -75.7714       2 -75.6922       3 -75.5619       4 -75.5321       5 -75.7029
       6 -75.6623       7 -75.7158       8 -75.7278       9 -75.7143      10 -75.7060
      11 -75.8618      12 -75.6304      13 -75.6324      14 -75.6706      15 -75.5785
      16 -75.7449      17 -75.6708      18 -75.5095      19 -75.9037      20 -75.7926
      21 -75.5745      22 -75.6327      23 -75.7950      24 -75.6136      25 -75.8753
      26 -75.8251      27 -75.6508      28 -75.5552      29 -75.5985      30 -75.6354
      31 -75.7936      32 -75.7376      33 -75.7720      34 -75.6017      35 -75.7085
      36 -75.6256      37 -76.7100      38 -75.7837      39 -75.8263      40 -75.8135
      41 -75.8226      42 -75.6582      43 -75.6329      44 -74.5165      45 -75.6540
      46 -75.5703      47 -75.6694      48 -75.5604      49 -75.9753      50 -76.1489
      51 -75.5182      52 -75.6742      53 -75.9461      54 -75.6496      55 -75.8724
      56 -75.9063      57 -75.6593      58 -75.7345      59 -75.7870      60 -75.8230
      61 -75.8032      62 -75.6982      63 -75.5984      64 -76.0642      65 -76.0218
      66 -75.7967      67 -75.7718      68 -75.8970      69 -75.6257      70 -76.6950
      71 -75.7842      72 -75.6585      73 -62.0548      74 -62.0324      75 -62.0664
      76 -62.0393      77 -62.1001      78 -61.9258      79 -62.0363      80 -62.0076
      81 -62.0621      82 -62.0058      83 -62.0186      84 -62.0912      85 -62.0142
      86 -62.1101      87 -62.1493      88 -62.3828      89 -62.1748      90 -62.0253
      91 -62.5690      92 -62.1772      93 -62.1205      94 -62.1541      95 -62.3004
      96 -62.2073      97 -40.9534      98 -40.9368      99 -40.9192     100 -40.8812
     101 -41.1815     102 -41.0855     103 -41.2548     104 -40.1437     105 -40.1648
     106 -40.1638     107 -40.2416     108 -40.2299     109 -40.1980     110 -40.3456
     111 -40.2795     112 -40.4902     113 -40.1797     114 -40.1573     115 -40.5467
     116 -99.7447     117 -99.6607     118 -99.3623     119 -99.2779     120 -99.6857
```

Here p = 1.592, and C = 0.024 V with a scatter of 0.024 V, so the correction is 0.273 − 0.4808 × (−0.408)² + 0.4808 × (0.592)² − (0.592)(0.024) − (+1)(−0.060) = +0.407 eV. Charge −1 then relaxes by (−1673.1726 + (0.407)) − (−1674.0721 + (0.023)) = 1.28 eV.

At charge −2, with the atoms of charge −1, VASP ended with these iterations and levels, in eV.

```
       N       E                     dE             d eps       ncg     rms          rms(c)
...
DAV:   2    -0.166878282565E+04   -0.72985E-01   -0.28973E+00  1280   0.379E+00    0.455E+00
DAV:   3    -0.166874507459E+04    0.37751E-01   -0.80580E-01   984   0.156E+00    0.173E+00
DAV:   4    -0.166873868780E+04    0.63868E-02   -0.13745E-01  1064   0.756E-01    0.796E-01
DAV:   5    -0.166873807580E+04    0.61201E-03   -0.30325E-02  1096   0.319E-01    0.197E-01
DAV:   6    -0.166873803840E+04    0.37396E-04   -0.30909E-03   960   0.125E-01    0.110E-01
DAV:   7    -0.166873821765E+04   -0.17925E-03   -0.13616E-03   800   0.753E-02
   1 F= -.16687382E+04 E0= -.16687382E+04  d E =-.647219E-21

  free  energy   TOTEN  =     -1668.73821765 eV
  energy  without entropy=    -1668.73821765  energy(sigma->0) =    -1668.73821765

 k-point     1 :       0.2300   -0.2300   -0.2500
  band No.  band energies     occupation
    414       1.6433      2.00000
    415       1.7483      2.00000
    416       2.1301      2.00000
    417       2.2255      2.00000
    418       2.3833      2.00000
    419       5.5034      2.00000
    420       5.7953      0.00000
    421       5.9070      0.00000
    422       5.9351      0.00000
    423       5.9958      0.00000
    424       6.0334      0.00000
    425       6.0814      0.00000
```

This single point took 4 min of wall time on 16 CPU cores. Its potentials at the atoms were these, and are compared with those of the old charge's relaxed cell. Its atoms are O 1 to 72, Se 73 to 96, Sr 97 to 103, Ba 104 to 115 and Pb 116 to 120.

```
       1 -76.0305       2 -75.9497       3 -75.8340       4 -75.6842       5 -75.9482
       6 -75.8428       7 -75.8347       8 -76.0204       9 -75.8983      10 -75.7638
      11 -75.9984      12 -75.7752      13 -75.8932      14 -75.9656      15 -75.7512
      16 -75.6673      17 -75.9706      18 -75.6775      19 -75.8010      20 -76.0192
      21 -75.7520      22 -75.8225      23 -75.7517      24 -75.7416      25 -75.9184
      26 -75.6434      27 -75.7587      28 -75.8821      29 -75.7737      30 -75.8666
      31 -75.9166      32 -75.9179      33 -75.7575      34 -75.8869      35 -75.9343
      36 -75.8041      37 -74.8869      38 -75.7117      39 -75.5205      40 -75.5604
      41 -75.6954      42 -75.6935      43 -75.7937      44 -73.6670      45 -75.6722
      46 -75.8064      47 -75.7018      48 -75.7181      49 -75.8647      50 -75.1207
      51 -75.6168      52 -75.9082      53 -75.0809      54 -75.7446      55 -76.0085
      56 -75.9459      57 -75.7777      58 -75.7033      59 -75.8863      60 -75.7284
      61 -75.9582      62 -75.7342      63 -75.7447      64 -75.1265      65 -75.5861
      66 -75.7925      67 -75.9592      68 -75.7400      69 -75.8372      70 -74.7129
      71 -75.8910      72 -75.7461      73 -62.1999      74 -62.2722      75 -62.3224
      76 -62.3448      77 -62.1140      78 -62.1156      79 -62.3556      80 -62.2431
      81 -62.2492      82 -62.2252      83 -62.1558      84 -62.2933      85 -62.1359
      86 -62.0275      87 -62.1065      88 -59.6903      89 -62.2309      90 -62.1465
      91 -61.3503      92 -62.1906      93 -62.2131      94 -62.1467      95 -61.9178
      96 -62.1376      97 -41.2025      98 -41.2185      99 -41.1745     100 -41.1345
     101 -40.8508     102 -40.9634     103 -40.9111     104 -40.3836     105 -40.4832
     106 -40.4338     107 -40.4449     108 -40.4085     109 -40.4097     110 -40.3780
     111 -39.9879     112 -40.1742     113 -40.2091     114 -40.4276     115 -40.1491
     116 -99.9301     117 -99.8769     118 -99.1230     119 -98.7592     120 -99.8930
```

Here p = 0.796, and C = −0.046 V with a scatter of 0.027 V, so the correction is 0.023 − 0.4808 × (−0.204)² + 0.4808 × (−1.204)² − (−1.204)(−0.046) − (−1)(−0.075) = +0.569 eV. Charge −2 then relaxes by (−1668.7382 + (0.569)) − (−1669.9009 + (0.273)) = 1.46 eV.

The level is the difference of the two formation energies, 12.24 − (8.95) = 3.29 eV above the valence band. Between the two relaxed structures the atoms move by ΔQ = √(Σ m Δr²) = 4.96 amu^½ Å, and the furthest by 0.61 Å. At charge −1 the electron is on a host Se 3.7 Å away. At charge −2 an electron is on a host Se 3.7 Å away. Charge −1 is never the lowest, so it is metastable. ΔQ counts only the supercell's atoms, so the frequency takes the relaxation energies E′ before any correction, 0.899 eV at charge −1 and 1.163 eV at −2. Taking that one coordinate as harmonic, ħω = ħ√(2E′)/ΔQ is then 17.5 and 19.9 meV. The Huang–Rhys factors, the corrected energies over those, are 73.4 and 73.3. An emission band's width is √(8 ln 2) S_g ħω_g √(coth(ħω_e/2kT)/S_e), where g is the state that it ends in and e the one that it starts from.

| The carrier comes from or goes to the | Zero-phonon line (eV) | Absorption (eV) | Emission (eV) | Width at 300 K (eV) |
|---|---|---|---|---|
| conduction band | 5.02 − 3.29 = 1.73 | 1.73 + 1.28 = 3.01 ± 0.07 | 1.73 − 1.46 = 0.27 ± 0.06 | 0.70 |
| valence band | 3.29 | 3.29 + 1.46 = 4.75 ± 0.06 | 3.29 − 1.28 = 2.01 ± 0.07 | 0.58 |

### The Sr-on-Ba antisite (0/−1)

Among the native defects, the two relaxed states gave these values.

| State | E_defect − E_perfect (eV) | Far atoms' constant (V) | E_corr (eV) | E_f against the pure elements, at E_F = 0 (eV) |
|---|---|---|---|---|
| Sr-on-Ba antisite at 0 | 11.341 | 0.000 | 0.000 | −0.02 |
| Sr-on-Ba antisite at −1 | 16.745 | −0.015 | 0.083 | 4.34 |

At charge 0, with the atoms of charge −1, VASP ended with these iterations and levels, in eV.

```
       N       E                     dE             d eps       ncg     rms          rms(c)
...
DAV:   3    -0.163082478022E+04    0.24166E-01   -0.10705E+00   896   0.172E+00    0.175E+00
DAV:   4    -0.163080623878E+04    0.18541E-01   -0.18632E-01  1096   0.871E-01    0.900E-01
DAV:   5    -0.163080478194E+04    0.14568E-02   -0.51850E-02   968   0.428E-01    0.237E-01
DAV:   6    -0.163080427828E+04    0.50367E-03   -0.58524E-03  1024   0.205E-01    0.131E-01
DAV:   7    -0.163080451594E+04   -0.23767E-03   -0.35705E-03   744   0.116E-01    0.796E-02
DAV:   8    -0.163080449558E+04    0.20367E-04   -0.39728E-04   496   0.573E-02
   1 F= -.16308045E+04 E0= -.16308045E+04  d E =-.350415E-20

  free  energy   TOTEN  =     -1630.80449558 eV
  energy  without entropy=    -1630.80449558  energy(sigma->0) =    -1630.80449558

 k-point     1 :       0.2300   -0.2300   -0.2500
  band No.  band energies     occupation
    411       1.4356      2.00000
    412       1.4623      2.00000
    413       1.5107      2.00000
    414       1.5687      2.00000
    415       1.6234      2.00000
    416       1.6880      2.00000
    417       4.1616      0.00000
    418       5.4834      0.00000
    419       5.9015      0.00000
    420       5.9417      0.00000
    421       6.0029      0.00000
    422       6.0671      0.00000
```

This single point took 4 min of wall time on 16 CPU cores. Its potentials at the atoms were these, and are compared with those of the old charge's relaxed cell. Its atoms are O 1 to 72, Se 73 to 96, Sr 97 to 105, Ba 106 to 116 and Pb 117 to 120.

```
       1 -75.8572       2 -75.6993       3 -75.5711       4 -75.6705       5 -75.7684
       6 -75.6969       7 -75.8230       8 -75.7454       9 -75.6743      10 -75.7750
      11 -75.9131      12 -75.7219      13 -75.6368      14 -75.6685      15 -75.7291
      16 -75.7437      17 -75.7124      18 -75.7272      19 -75.9018      20 -75.7994
      21 -75.7246      22 -75.6633      23 -75.7298      24 -75.6578      25 -75.8885
      26 -76.0348      27 -75.6987      28 -75.6180      29 -75.6990      30 -75.7558
      31 -75.8585      32 -75.7665      33 -75.7990      34 -75.6628      35 -75.8296
      36 -75.7017      37 -76.3589      38 -75.7641      39 -75.9437      40 -76.2108
      41 -75.8726      42 -75.8374      43 -75.7426      44 -76.6434      45 -75.8539
      46 -75.5977      47 -75.9437      48 -75.6634      49 -75.9326      50 -76.0937
      51 -75.5236      52 -75.6771      53 -75.9176      54 -75.6325      55 -75.7639
      56 -75.9273      57 -75.7091      58 -75.7253      59 -75.7273      60 -75.7184
      61 -75.8628      62 -75.8769      63 -75.6363      64 -75.9902      65 -76.2621
      66 -75.8179      67 -75.8633      68 -75.8854      69 -75.6942      70 -76.7760
      71 -75.8624      72 -75.8111      73 -62.1877      74 -62.0349      75 -62.0759
      76 -62.0957      77 -62.1120      78 -62.1013      79 -62.0577      80 -62.0265
      81 -62.1702      82 -62.0770      83 -62.1207      84 -62.1033      85 -62.1361
      86 -62.2669      87 -62.1546      88 -63.3595      89 -62.0804      90 -62.0265
      91 -62.4547      92 -62.2170      93 -62.1599      94 -62.1731      95 -62.7257
      96 -62.1901      97 -40.9837      98 -40.9435      99 -40.9364     100 -40.9829
     101 -41.2156     102 -41.0453     103 -41.2466     104 -41.2712     105 -41.2236
     106 -40.2950     107 -40.2466     108 -40.2331     109 -40.3066     110 -40.3303
     111 -40.3400     112 -40.2837     113 -40.6208     114 -40.5289     115 -40.3348
     116 -40.5041     117 -99.8427     118 -99.7696     119 -99.9143     120 -99.7625
```

Here p = 0.796, and C = 0.034 V with a scatter of 0.028 V, so the correction is 0.083 − 0.4808 × (−0.204)² + 0.4808 × (0.796)² − (0.796)(0.034) − (+1)(−0.015) = +0.356 eV. Charge 0 then relaxes by (−1630.8045 + (0.356)) − (−1631.7191 + (0.000)) = 1.27 eV.

At charge −1, with the atoms of charge 0, VASP ended with these iterations and levels, in eV.

```
       N       E                     dE             d eps       ncg     rms          rms(c)
...
DAV:  11    -0.162591349884E+04   -0.66566E-01   -0.55552E-01  2208   0.123E+00    0.123E+00
DAV:  12    -0.162592755785E+04   -0.14059E-01   -0.12786E-01  2184   0.633E-01    0.597E-01
DAV:  13    -0.162592907176E+04   -0.15139E-02   -0.20763E-02  2056   0.269E-01    0.294E-01
DAV:  14    -0.162593058212E+04   -0.15104E-02   -0.76117E-03  2128   0.157E-01    0.116E-01
DAV:  15    -0.162593026207E+04    0.32005E-03   -0.13936E-03  1296   0.772E-02    0.635E-02
DAV:  16    -0.162593033402E+04   -0.71951E-04   -0.57403E-04   976   0.490E-02
   1 F= -.16259303E+04 E0= -.16259303E+04  d E =-.644752E-04  mag=     1.0000

  free  energy   TOTEN  =     -1625.93033402 eV
  energy  without entropy=    -1625.93026954  energy(sigma->0) =    -1625.93030178

 spin component 1
 k-point     1 :       0.2300   -0.2300   -0.2500
  band No.  band energies     occupation
    412       1.4415      1.00000
    413       1.4635      1.00000
    414       1.5518      1.00000
    415       1.5734      1.00000
    416       1.6385      1.00000
    417       5.7750      0.99935
    418       5.8659      0.00065
    419       5.8964      0.00000
    420       5.9721      0.00000
    421       5.9967      0.00000
    422       6.0331      0.00000
    423       6.0704      0.00000
 spin component 2
 k-point     1 :       0.2300   -0.2300   -0.2500
  band No.  band energies     occupation
    411       1.4127      1.00000
    412       1.4600      1.00000
    413       1.4827      1.00000
    414       1.5674      1.00000
    415       1.5894      1.00000
    416       1.6553      1.00000
    417       5.8698      0.00000
    418       5.9454      0.00000
    419       5.9737      0.00000
    420       6.0485      0.00000
    421       6.0802      0.00000
    422       6.1146      0.00000
```

This single point took 7 min of wall time on 16 CPU cores. Its potentials at the atoms were these, and are compared with those of the old charge's relaxed cell. Its atoms are O 1 to 72, Se 73 to 96, Sr 97 to 105, Ba 106 to 116 and Pb 117 to 120.

```
       1 -75.8458       2 -75.8305       3 -75.6963       4 -75.7046       5 -75.8490
       6 -75.7980       7 -75.8095       8 -75.8337       9 -75.7632      10 -75.7473
      11 -75.9250      12 -75.7578      13 -75.8023      14 -75.8023      15 -75.7847
      16 -75.7761      17 -75.8419      18 -75.8288      19 -75.9386      20 -75.9278
      21 -75.8209      22 -75.7575      23 -75.8367      24 -75.7855      25 -75.9270
      26 -75.8083      27 -75.7573      28 -75.7321      29 -75.7458      30 -75.8446
      31 -75.8671      32 -75.8336      33 -75.8150      34 -75.7305      35 -75.8669
      36 -75.7107      37 -75.8409      38 -75.8042      39 -75.7107      40 -75.6957
      41 -75.8218      42 -75.7961      43 -75.8386      44 -75.8067      45 -75.8302
      46 -75.7461      47 -75.9723      48 -75.7733      49 -75.8036      50 -75.7816
      51 -75.7607      52 -75.8109      53 -75.7973      54 -75.7814      55 -75.9320
      56 -75.9384      57 -75.8231      58 -75.7623      59 -75.8482      60 -75.7821
      61 -75.9487      62 -75.7673      63 -75.7327      64 -75.7010      65 -75.7511
      66 -75.8094      67 -75.8911      68 -75.8181      69 -75.7883      70 -75.7053
      71 -75.8374      72 -75.7308      73 -62.1626      74 -62.1279      75 -62.1892
      76 -62.1062      77 -62.1684      78 -62.1666      79 -62.1708      80 -62.1548
      81 -62.1309      82 -62.1458      83 -62.1014      84 -62.1850      85 -62.1845
      86 -62.1422      87 -62.1595      88 -62.0884      89 -62.1595      90 -62.1622
      91 -62.1288      92 -62.1409      93 -62.1113      94 -62.1444      95 -62.1099
      96 -62.1698      97 -41.1016      98 -41.1140      99 -41.1161     100 -41.1192
     101 -41.1211     102 -41.0949     103 -41.1176     104 -41.0533     105 -41.3498
     106 -40.4391     107 -40.4001     108 -40.3984     109 -40.4524     110 -40.3922
     111 -40.4467     112 -40.4083     113 -40.4275     114 -40.4014     115 -40.3865
     116 -40.3820     117 -99.8262     118 -99.8446     119 -99.8601     120 -99.8459
```

Here p = 0.000, and C = −0.181 V with a scatter of 0.040 V, so the correction is 0.000 − 0.4808 × (0.000)² + 0.4808 × (−1.000)² − (−1.000)(−0.181) − (−1)(0.000) = +0.300 eV. Charge −1 then relaxes by (−1625.9303 + (0.300)) − (−1626.3149 + (0.083)) = 0.60 eV. At these atoms the electron is spread widely enough to count as a band's, so the defect's own relaxation energy may be larger than this.

The level is the difference of the two formation energies, 4.34 − (−0.02) = 4.36 eV above the valence band. At charge −1 the electron is on a host Se 6.1 Å away. Charge −1 is never the lowest, so it is metastable. A carrier spread out at the other charge's atoms, so the marked energies may be only bounds, with no band shape.

| The carrier comes from or goes to the | Zero-phonon line (eV) | Absorption (eV) | Emission (eV) | Width at 300 K (eV) |
|---|---|---|---|---|
| conduction band | 5.02 − 4.36 = 0.67 | 0.67 + 1.27 = 1.94 ± 0.15 | 0.67 − 0.60 = 0.06 ± 0.05 or less |  |
| valence band | 4.36 | 4.36 + 0.60 = 4.96 ± 0.05 or more | 4.36 − 1.27 = 3.09 ± 0.15 |  |

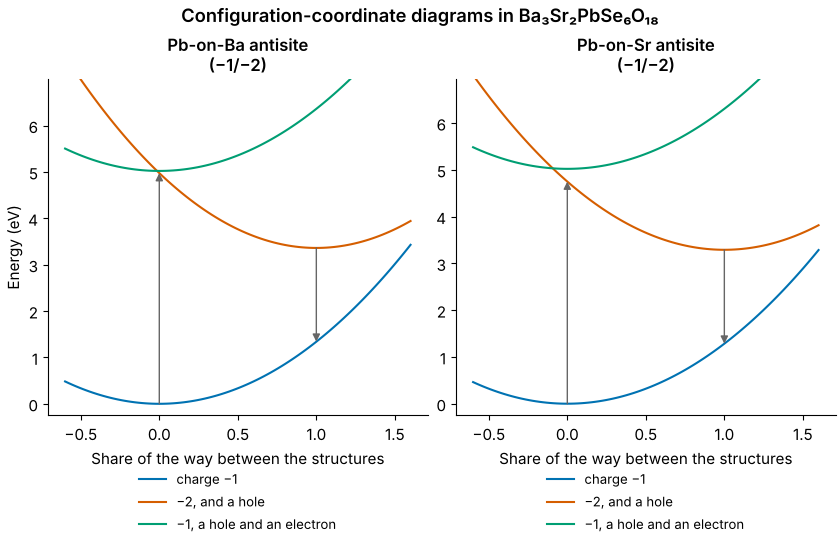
For two transitions that have a band shape, each charge state's energy along the straight line between the two relaxed structures, drawn as a parabola through its two calculated points. The arrow up is absorption of an electron from the valence band into the defect, and any arrow down is emission as a hole is caught. The green curve is the blue one raised by the gap.

### Limits

Only two points fix each parabola, so a large change of structure is described roughly. No transition's strength was calculated, nor the rate at which it would pass without light, so these are where bands would lie and not how bright they would be. An absorption above the gap would be hidden by the crystal's own. The error bars leave out the cell's size and the functional.
